# Simulated properties of KRbTlV3Cl9, polymorph F1 (part 7 of 7)

The nominal charges in KRbTlV3Cl9 are K +1, Rb +1, Tl +1, V +2 and Cl -1. A structure search gave the polymorphs and their orderings their names. “The learned potential” is the interatomic potential of that search. PET-MAD and PET-OMat are open learned potentials, and are named wherever they're used. These logs supplement a report on the compound, whose other calculations supply the inputs that aren't derived here.

## Bound pairs of defects in polymorph F1 of KRbTlV₃Cl₉

Defects of opposite charge attract, and two antisites that undo each other can sit side by side. So the cheapest neutral exchanges or pairs of vacancies were put in one cell and relaxed, the first on its chosen site and the second on the nearest site of its kind. A vacancy near its own interstitial wasn't tried. Such a pair may heal, but where it doesn't it can be much cheaper than the two apart. Such a cell is neutral, but its dipole still meets its images. That is taken away as for two point charges, of the size that the two have when apart, in the static permittivity, and half of it joins the error bar, taken at their nominal charges if those are larger.

The supercell of 120 atoms, the settings of VASP's r²SCAN+rVV10+U, the formation energy and the crystal's chemical potentials are those of the native point defects. There the perfect cell's energy was −1535.0052 eV, and the band edges gave E_v = 1.769 eV and a gap of 2.88 eV.

### The K-on-Tl antisite with the Tl-on-K antisite

The two sites are 6.69 Å apart in the perfect crystal. VASP printed this energy after each step of the relaxation, in eV, and then these last iterations.

```
   1 F= -.15349704E+04 E0= -.15349704E+04  d E =-.215408E-12  mag=    -0.0000
   1 F= -.15349905E+04 E0= -.15349905E+04  d E =-.153499E+04  mag=     0.0000
   2 F= -.15349924E+04 E0= -.15349924E+04  d E =-.153499E+04  mag=     0.0000
   1 F= -.15349948E+04 E0= -.15349948E+04  d E =-.143959E-30  mag=     0.0000
   1 F= -.15346241E+04 E0= -.15346241E+04  d E =-.165322E-21  mag=     0.0007
   1 F= -.15349936E+04 E0= -.15349936E+04  d E =-.136380E-14  mag=     0.0035

       N       E                     dE             d eps       ncg     rms          rms(c)
...
DAV:  18    -0.153500283514E+04    0.29155E-02   -0.30926E-02  2384   0.312E-01    0.367E-01
DAV:  19    -0.153500041821E+04    0.24169E-02   -0.28477E-03  1904   0.152E-01    0.308E-01
DAV:  20    -0.153499553826E+04    0.48799E-02   -0.50620E-03  2440   0.322E-01    0.208E-01
DAV:  21    -0.153499281971E+04    0.27186E-02   -0.99250E-03  2416   0.375E-01    0.115E-01
DAV:  22    -0.153499356312E+04   -0.74341E-03   -0.10806E-02  1960   0.148E-01    0.145E-01
DAV:  23    -0.153499361144E+04   -0.48326E-04   -0.88317E-04  1568   0.563E-02
   1 F= -.15349936E+04 E0= -.15349936E+04  d E =-.136380E-14  mag=     0.0035

  free  energy   TOTEN  =     -1534.99361144 eV
  energy  without entropy=    -1534.99361144  energy(sigma->0) =    -1534.99361144
```

With the other k-point the same atoms gave this.

```
   1 F= -.15350674E+04 E0= -.15350674E+04  d E =-.240640E-46  mag=    -0.0001
```

Among the native defects, the two relaxed states gave these values.

| State | E_defect − E_perfect (eV) | Far atoms' constant (V) | E_corr (eV) | E_f against the pure elements, at E_F = 0 (eV) |
|---|---|---|---|---|
| K-on-Tl antisite at 0 | 44.953 | 0.000 | 0.000 | −2.16 |
| Tl-on-K antisite at 0 | −44.942 | 0.000 | 0.000 | 2.17 |

The pair's cell lies −1534.9936 − (−1535.0052) = 0.012 eV from the perfect one, and its largest force ended at 0.038 eV/Å. The relaxation and the second sampling of k took 60 min of wall time on 16 CPU cores. Far apart the two are cheapest at charges 0 and 0, where they cost (44.953) + (0.000) + (−44.942) + (0.000) = 0.011 eV, counting each one's difference and its correction. Their binding energy is 0.011 − (0.012) = 0.00 ± 0.01 eV, where a positive value means that they attract. The error bar covers the k-points, the corrections and the three relaxations, and leaves out strain between images and the functional. An exchange adds and removes nothing, so the pair costs 0.01 eV under any conditions.

### The Rb-on-Tl antisite with the Tl-on-Rb antisite

The two sites are 4.87 Å apart in the perfect crystal. VASP printed this energy after each step of the relaxation, in eV, and then these last iterations.

```
   1 F= -.15349477E+04 E0= -.15349477E+04  d E =-.271358E-46  mag=    -0.0000
   1 F= -.15349716E+04 E0= -.15349716E+04  d E =-.153497E+04  mag=    -0.0000
   2 F= -.15349739E+04 E0= -.15349739E+04  d E =-.153497E+04  mag=     0.0000
   1 F= -.15349755E+04 E0= -.15349755E+04  d E =-.987067E-36  mag=     0.0000
   1 F= -.15349394E+04 E0= -.15349394E+04  d E =-.441844E-43  mag=    -0.0000
   1 F= -.15349771E+04 E0= -.15349771E+04  d E =-.594496E-13  mag=     0.0000

       N       E                     dE             d eps       ncg     rms          rms(c)
...
DAV:  14    -0.153497875913E+04   -0.94394E-04   -0.78511E-03  2000   0.142E-01    0.932E-01
DAV:  15    -0.153497823145E+04    0.52768E-03   -0.32353E-04  1120   0.629E-02    0.920E-01
DAV:  16    -0.153497667101E+04    0.15604E-02   -0.41471E-03  2168   0.120E-01    0.774E-01
DAV:  17    -0.153497683265E+04   -0.16164E-03   -0.11917E-02  2008   0.173E-01    0.564E-01
DAV:  18    -0.153497706229E+04   -0.22964E-03   -0.34811E-03  2176   0.103E-01    0.521E-01
DAV:  19    -0.153497707992E+04   -0.17630E-04   -0.39253E-04  1104   0.908E-02
   1 F= -.15349771E+04 E0= -.15349771E+04  d E =-.594496E-13  mag=     0.0000

  free  energy   TOTEN  =     -1534.97707992 eV
  energy  without entropy=    -1534.97707992  energy(sigma->0) =    -1534.97707992
```

With the other k-point the same atoms gave this.

```
   1 F= -.15350434E+04 E0= -.15350434E+04  d E =-.301103E-45  mag=    -0.0001
```

Among the native defects, the two relaxed states gave these values.

| State | E_defect − E_perfect (eV) | Far atoms' constant (V) | E_corr (eV) | E_f against the pure elements, at E_F = 0 (eV) |
|---|---|---|---|---|
| Rb-on-Tl antisite at 0 | 36.882 | 0.000 | 0.000 | −2.30 |
| Tl-on-Rb antisite at 0 | −36.854 | 0.000 | 0.000 | 2.33 |

The pair's cell lies −1534.9771 − (−1535.0052) = 0.028 eV from the perfect one, and its largest force ended at 0.033 eV/Å. The relaxation and the second sampling of k took 86 min of wall time on 16 CPU cores. Far apart the two are cheapest at charges 0 and 0, where they cost (36.882) + (0.000) + (−36.854) + (0.000) = 0.027 eV, counting each one's difference and its correction. Their binding energy is 0.027 − (0.028) = 0.00 ± 0.01 eV, where a positive value means that they attract. The error bar covers the k-points, the corrections and the three relaxations, and leaves out strain between images and the functional. An exchange adds and removes nothing, so the pair costs 0.03 eV under any conditions.

### The K-on-Rb antisite with the Rb-on-K antisite

The two sites are 4.51 Å apart in the perfect crystal. VASP printed this energy after each step of the relaxation, in eV, and then these last iterations.

```
   1 F= -.15348688E+04 E0= -.15348688E+04  d E =-.669979E-35  mag=     0.0000
   1 F= -.15349072E+04 E0= -.15349072E+04  d E =-.153491E+04  mag=     0.0000
   2 F= -.15349150E+04 E0= -.15349150E+04  d E =-.153492E+04  mag=     0.0000
   3 F= -.15349207E+04 E0= -.15349207E+04  d E =-.153492E+04  mag=     0.0000
   4 F= -.15349017E+04 E0= -.15349017E+04  d E =-.153490E+04  mag=     0.0000
   5 F= -.15349254E+04 E0= -.15349254E+04  d E =-.153493E+04  mag=     0.0000
   1 F= -.15349265E+04 E0= -.15349265E+04  d E =-.835904E-48  mag=     0.0000
   1 F= -.15349206E+04 E0= -.15349206E+04  d E =-.116541E-36  mag=    -0.0000
   1 F= -.15349320E+04 E0= -.15349320E+04  d E =-.659745E-23  mag=    -0.0000
   1 F= -.15345235E+04 E0= -.15345235E+04  d E =-.263377E-20  mag=     0.0000
   1 F= -.15349284E+04 E0= -.15349284E+04  d E =-.178895E-37  mag=    -0.0001
   1 F= -.15349318E+04 E0= -.15349318E+04  d E =-.101059E-46  mag=    -0.0000
   1 F= -.15349302E+04 E0= -.15349302E+04  d E =-.655393E-12  mag=    -0.0000

       N       E                     dE             d eps       ncg     rms          rms(c)
...
DAV:  12    -0.153493025418E+04    0.17205E-01   -0.28333E-02  2720   0.741E-01    0.395E-01
DAV:  13    -0.153492994800E+04    0.30618E-03   -0.29150E-02  2328   0.350E-01    0.272E-01
DAV:  14    -0.153493107567E+04   -0.11277E-02   -0.11853E-02  1896   0.164E-01    0.350E-01
DAV:  15    -0.153493057801E+04    0.49766E-03   -0.15952E-03  1752   0.156E-01    0.288E-01
DAV:  16    -0.153493026500E+04    0.31301E-03   -0.34044E-03  2200   0.156E-01    0.165E-01
DAV:  17    -0.153493021601E+04    0.48990E-04   -0.70838E-04  1400   0.727E-02
   1 F= -.15349302E+04 E0= -.15349302E+04  d E =-.655393E-12  mag=    -0.0000

  free  energy   TOTEN  =     -1534.93021601 eV
  energy  without entropy=    -1534.93021601  energy(sigma->0) =    -1534.93021601
```

With the other k-point the same atoms gave this.

```
   1 F= -.15350197E+04 E0= -.15350197E+04  d E =-.252699E-13  mag=    -0.0001
```

Among the native defects, the two relaxed states gave these values.

| State | E_defect − E_perfect (eV) | Far atoms' constant (V) | E_corr (eV) | E_f against the pure elements, at E_F = 0 (eV) |
|---|---|---|---|---|
| K-on-Rb antisite at 0 | 8.115 | 0.000 | 0.000 | 0.19 |
| Rb-on-K antisite at 0 | −8.044 | 0.000 | 0.000 | −0.12 |

The pair's cell lies −1534.9302 − (−1535.0052) = 0.075 eV from the perfect one, and its largest force ended at 0.055 eV/Å. The relaxation and the second sampling of k took 110 min of wall time on 16 CPU cores. Far apart the two are cheapest at charges 0 and 0, where they cost (8.115) + (0.000) + (−8.044) + (0.000) = 0.071 eV, counting each one's difference and its correction. Their binding energy is 0.071 − (0.075) = 0.00 ± 0.01 eV, where a positive value means that they attract. The error bar covers the k-points, the corrections and the three relaxations, and leaves out strain between images and the functional. An exchange adds and removes nothing, so the pair costs 0.08 eV under any conditions.

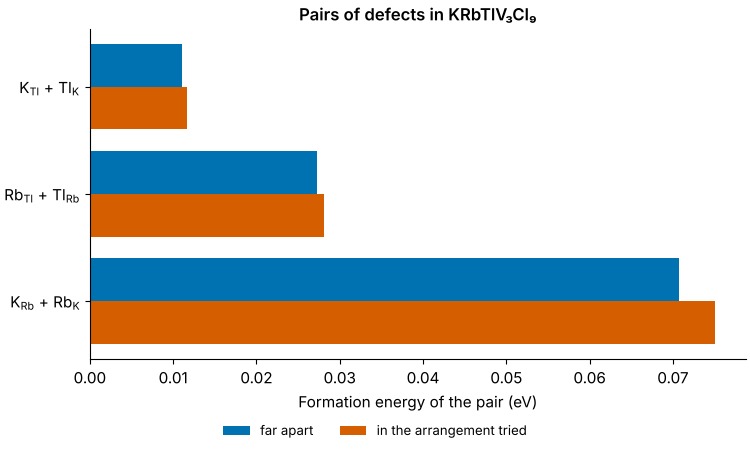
Each neutral pair's formation energy with its two defects far apart, and with the second on the nearest site of its kind to the first one's chosen site, which needn't be the closest pair in the crystal. The difference is their binding energy. A subscript is the site.

One arrangement of each pair was tried: the first defect on its chosen site, and the second on the nearest to that, which needn't be its own best. Another may bind more strongly. Only one start was given to the spins, and they needn't have ended as in the lone defects.

## Optical transitions of the defects in polymorph F1 of KRbTlV₃Cl₉

Light moves an electron faster than the atoms can follow. So a defect absorbs at its level's distance from a band plus the energy by which its new charge then relaxes, and emits at that distance less the relaxation of its old one. Each of those relaxation energies needs one charge calculated with the atoms where the other charge had left them.

The supercell of 120 atoms, the settings of VASP's r²SCAN+rVV10+U, the formation energy and the crystal's chemical potentials are those of the native point defects. There the perfect cell's energy was −1535.0052 eV, and the band edges gave E_v = 1.769 eV and a gap of 2.88 eV.

In such a cell the atoms screen the old charge q′, and only the electrons screen the new one, q. A unit charge's images cost 0.4435 eV with the electronic permittivity (the mean over directions of the one that DFT gave for the dielectric response, with principal values of 3.09, 3.09 and 3.09) and 0.1484 eV with the static one, so the relaxed atoms hold a charge p = −q′(1 − 0.1484/0.4435). After Gake, Kumagai, Freysoldt and Oba, the correction is then the old charge's own, less 0.4435(q′ + p)², plus 0.4435(q + p)², less (q + p)C + (q − q′)C′. C is the constant by which the sudden change of potential at the far atoms differs from a point charge's, and C′ is the old charge's such constant, from its table. That point charge is put on the atom with the largest share of the orbital, if that is over a quarter, and otherwise on the defect. A transition's error bar has those two constants' scatter and the two states' change with k. Levels in the gap were taken with common defects first. The list needn't be complete, and some of its defects may be rare.

### The V vacancy (−1/−2)

Among the native defects, the two relaxed states gave these values.

| State | E_defect − E_perfect (eV) | Far atoms' constant (V) | E_corr (eV) | E_f against the pure elements, at E_F = 0 (eV) |
|---|---|---|---|---|
| V vacancy at −1 | 17.948 | 0.041 | 0.189 | 3.60 |
| V vacancy at −2 | 19.910 | 0.030 | 0.653 | 4.26 |

At charge −1, with the atoms of charge −2, VASP ended with these iterations and levels, in eV.

```
       N       E                     dE             d eps       ncg     rms          rms(c)
DAV:   1    -0.151688031122E+04   -0.15169E+04   -0.12486E-02  1272   0.124E-01    0.201E+00
DAV:   2    -0.151687615525E+04    0.41560E-02   -0.19089E-03  1168   0.892E-02    0.834E-01
DAV:   3    -0.151687743297E+04   -0.12777E-02   -0.85281E-04  1128   0.393E-02
   1 F= -.15168774E+04 E0= -.15168724E+04  d E =-.101281E-01  mag=     2.0000

  free  energy   TOTEN  =     -1516.87743297 eV
  energy  without entropy=    -1516.86730486  energy(sigma->0) =    -1516.87236891

 spin component 1
 k-point     1 :       0.2300   -0.2300    0.2500
  band No.  band energies     occupation
    483       1.5835      0.99996
    484       1.5909      0.99965
    485       1.5965      0.99867
    486       1.6012      0.99620
    487       1.6171      0.93826
    488       1.6259      0.82071
    489       1.6486      0.24656
    490       4.3888      0.00000
    491       4.4549      0.00000
    492       4.5143      0.00000
    493       4.5523      0.00000
    494       4.6947      0.00000
 spin component 2
 k-point     1 :       0.2300   -0.2300    0.2500
  band No.  band energies     occupation
    481       1.6474      1.00000
    482       1.6505      1.00000
    483       1.6618      1.00000
    484       1.6641      1.00000
    485       1.6816      1.00000
    486       1.6905      1.00000
    487       4.5861      0.00000
    488       4.6897      0.00000
    489       4.7047      0.00000
    490       4.7418      0.00000
    491       4.8287      0.00000
    492       4.8723      0.00000
```

This single point took 71 min of wall time on 16 CPU cores. Its potentials at the atoms were these, and are compared with those of the old charge's relaxed cell. Its atoms are Cl 1 to 72, K 73 to 80, V 81 to 103, Rb 104 to 111 and Tl 112 to 119.

```
       1 -96.5479       2 -96.5383       3 -96.6745       4 -97.0771       5 -97.0954
       6 -97.0751       7 -97.0935       8 -97.0730       9 -97.0842      10 -96.6568
      11 -96.7076      12 -96.2954      13 -97.0686      14 -96.9861      15 -97.0822
      16 -97.0811      17 -97.0093      18 -97.0614      19 -97.1029      20 -97.1092
      21 -96.9688      22 -97.0534      23 -97.0983      24 -97.0472      25 -97.0716
      26 -97.0732      27 -97.0721      28 -97.1196      29 -97.1186      30 -97.0232
      31 -96.9750      32 -97.0848      33 -97.0893      34 -97.0148      35 -97.1011
      36 -97.0779      37 -97.1889      38 -97.2083      39 -97.2380      40 -97.0780
      41 -97.0787      42 -97.0770      43 -97.0785      44 -97.0647      45 -97.0792
      46 -97.2701      47 -97.2778      48 -97.1449      49 -97.0456      50 -97.0157
      51 -97.0120      52 -97.0359      53 -97.0381      54 -97.0482      55 -97.0534
      56 -97.0529      57 -96.9940      58 -97.0743      59 -97.0664      60 -97.0704
      61 -97.0859      62 -97.0710      63 -97.0857      64 -97.0539      65 -97.0481
      66 -97.0748      67 -97.0368      68 -97.0697      69 -97.0483      70 -97.0636
      71 -97.0603      72 -97.0841      73 -15.0824      74 -15.0460      75 -15.0790
      76 -15.0460      77 -15.0858      78 -15.0592      79 -15.0987      80 -15.0611
      81 -55.1268      82 -54.4359      83 -54.5467      84 -54.3054      85 -54.4416
      86 -54.3265      87 -54.3718      88 -54.3159      89 -54.5365      90 -54.5430
      91 -54.3487      92 -55.1427      93 -54.4766      94 -54.4333      95 -54.2983
      96 -54.4661      97 -54.4427      98 -54.3362      99 -54.3636     100 -54.3269
     101 -54.5635     102 -54.4855     103 -54.3636     104 -15.3489     105 -15.4029
     106 -15.3564     107 -15.4752     108 -15.4052     109 -15.3594     110 -15.4113
     111 -15.4581     112 -93.0882     113 -93.1868     114 -93.3002     115 -93.2001
     116 -93.3175     117 -93.1627     118 -93.2740     119 -93.1861
```

Here p = 1.331, and C = 0.121 V with a scatter of 0.072 V, so the correction is 0.653 − 0.4435 × (−0.669)² + 0.4435 × (0.331)² − (0.331)(0.121) − (+1)(0.030) = +0.433 eV. Charge −1 then relaxes by (−1516.8724 + (0.433)) − (−1517.0572 + (0.189)) = 0.43 eV. At these atoms the hole is spread widely enough to count as a band's, so the defect's own relaxation energy may be larger than this.

At charge −2, with the atoms of charge −1, VASP ended with these iterations and levels, in eV.

```
       N       E                     dE             d eps       ncg     rms          rms(c)
...
DAV:  13    -0.151477568013E+04    0.10393E-01   -0.71552E-02  2144   0.401E-01    0.720E-01
DAV:  14    -0.151477529996E+04    0.38017E-03   -0.16055E-02  2360   0.199E-01    0.422E-01
DAV:  15    -0.151477473796E+04    0.56200E-03   -0.39757E-03  2112   0.133E-01    0.256E-01
DAV:  16    -0.151477329003E+04    0.14479E-02   -0.55984E-03  2152   0.167E-01    0.168E-01
DAV:  17    -0.151477297907E+04    0.31096E-03   -0.47802E-03  1984   0.937E-02    0.114E-01
DAV:  18    -0.151477275040E+04    0.22867E-03   -0.26181E-04  1152   0.379E-02
   1 F= -.15147728E+04 E0= -.15147728E+04  d E =-.276001E-14  mag=     3.0001

  free  energy   TOTEN  =     -1514.77275040 eV
  energy  without entropy=    -1514.77275040  energy(sigma->0) =    -1514.77275040

 spin component 1
 k-point     1 :       0.2300   -0.2300    0.2500
  band No.  band energies     occupation
    484       2.5699      1.00000
    485       2.6520      1.00000
    486       2.6548      1.00000
    487       2.6906      1.00000
    488       2.7010      1.00000
    489       2.7362      1.00000
    490       4.6725      0.00000
    491       4.7054      0.00000
    492       4.7416      0.00000
    493       4.7518      0.00000
    494       4.7749      0.00000
    495       4.7873      0.00000
 spin component 2
 k-point     1 :       0.2300   -0.2300    0.2500
  band No.  band energies     occupation
    481       1.6175      1.00000
    482       1.6331      1.00000
    483       1.6385      1.00000
    484       2.1079      1.00000
    485       2.1761      1.00000
    486       2.1856      1.00000
    487       4.6197      0.00000
    488       4.6358      0.00000
    489       4.7352      0.00000
    490       4.7633      0.00000
    491       4.7711      0.00000
    492       4.7839      0.00000
```

This single point took 9 min of wall time on 16 CPU cores. Its potentials at the atoms were these, and are compared with those of the old charge's relaxed cell. Its atoms are Cl 1 to 72, K 73 to 80, V 81 to 103, Rb 104 to 111 and Tl 112 to 119.

```
       1 -95.7777       2 -95.7794       3 -95.9439       4 -97.3381       5 -97.2061
       6 -97.3348       7 -97.2098       8 -97.3105       9 -97.2111      10 -95.9785
      11 -95.9821      12 -95.5920      13 -97.2347      14 -97.1051      15 -97.0640
      16 -97.1305      17 -97.1495      18 -97.2414      19 -97.0308      20 -97.0339
      21 -97.0155      22 -97.2956      23 -97.2091      24 -97.2987      25 -97.2962
      26 -97.3220      27 -97.2934      28 -97.0539      29 -97.0492      30 -97.0783
      31 -97.1006      32 -97.2279      33 -97.0558      34 -97.1446      35 -97.1231
      36 -97.2376      37 -96.5475      38 -96.5362      39 -96.5220      40 -97.3312
      41 -97.1884      42 -97.3427      43 -97.2408      44 -97.3125      45 -97.2388
      46 -96.5810      47 -96.5800      48 -96.5608      49 -97.2436      50 -97.2030
      51 -97.0574      52 -97.0286      53 -97.1618      54 -97.2449      55 -97.0349
      56 -97.0369      57 -97.0619      58 -97.3154      59 -97.1867      60 -97.3047
      61 -97.3208      62 -97.3313      63 -97.3179      64 -97.0314      65 -97.0328
      66 -97.1471      67 -97.1941      68 -97.2376      69 -97.0578      70 -97.1671
      71 -97.0254      72 -97.2306      73 -15.3725      74 -15.2682      75 -15.3351
      76 -15.3034      77 -15.3807      78 -15.2759      79 -15.3587      80 -15.3114
      81 -53.2577      82 -54.5824      83 -54.4128      84 -54.4156      85 -54.5561
      86 -54.3234      87 -54.5860      88 -54.4086      89 -54.4077      90 -54.3038
      91 -54.5557      92 -53.2566      93 -54.5781      94 -54.4187      95 -54.4255
      96 -53.7531      97 -54.5781      98 -54.3493      99 -54.5822     100 -54.4223
     101 -54.4181     102 -54.3393     103 -54.5762     104 -15.2133     105 -15.3521
     106 -15.2212     107 -15.6779     108 -15.2955     109 -15.3055     110 -15.2939
     111 -15.6681     112 -92.8513     113 -93.0257     114 -93.4141     115 -93.0284
     116 -93.1802     117 -92.9722     118 -93.4225     119 -93.0032
```

Here p = 0.665, and C = −0.033 V with a scatter of 0.041 V, so the correction is 0.189 − 0.4435 × (−0.335)² + 0.4435 × (−1.335)² − (−1.335)(−0.033) − (−1)(0.041) = +0.926 eV. Charge −2 then relaxes by (−1514.7728 + (0.926)) − (−1515.0951 + (0.653)) = 0.60 eV.

The level is the difference of the two formation energies, 4.26 − (3.60) = 0.66 eV above the valence band. A carrier spread out at the other charge's atoms, so the marked energies may be only bounds, with no band shape.

| The carrier comes from or goes to the | Zero-phonon line (eV) | Absorption (eV) | Emission (eV) | Width at 300 K (eV) |
|---|---|---|---|---|
| conduction band | 2.88 − 0.66 = 2.22 | 2.22 + 0.43 = 2.65 ± 0.06 or more | 2.22 − 0.60 = 1.63 ± 0.07 |  |
| valence band | 0.66 | 0.66 + 0.60 = 1.25 ± 0.07 | 0.66 − 0.43 = 0.23 ± 0.06 or less |  |

### The V vacancy (0/−1)

Among the native defects, the two relaxed states gave these values.

| State | E_defect − E_perfect (eV) | Far atoms' constant (V) | E_corr (eV) | E_f against the pure elements, at E_F = 0 (eV) |
|---|---|---|---|---|
| V vacancy at 0 | 16.070 | 0.000 | 0.000 | 3.30 |
| V vacancy at −1 | 17.948 | 0.041 | 0.189 | 3.60 |

At charge 0, with the atoms of charge −1, VASP ended with these iterations and levels, in eV.

```
       N       E                     dE             d eps       ncg     rms          rms(c)
DAV:   1    -0.151877118459E+04   -0.15188E+04   -0.11983E-01  1752   0.199E-01    0.705E+00
DAV:   2    -0.151872876477E+04    0.42420E-01   -0.11632E-01  1488   0.178E-01    0.104E+00
DAV:   3    -0.151874861658E+04   -0.19852E-01   -0.13119E-02  1400   0.121E-01    0.171E+00
DAV:   4    -0.151874639209E+04    0.22245E-02   -0.30209E-03  1112   0.602E-02    0.795E-01
DAV:   5    -0.151874699381E+04   -0.60172E-03   -0.65287E-04  1120   0.313E-02
   1 F= -.15187470E+04 E0= -.15187417E+04  d E =-.105155E-01  mag=     1.0000

  free  energy   TOTEN  =     -1518.74699381 eV
  energy  without entropy=    -1518.73647828  energy(sigma->0) =    -1518.74173604

 spin component 1
 k-point     1 :       0.2300   -0.2300    0.2500
  band No.  band energies     occupation
    482       1.5783      0.99998
    483       1.5897      0.99951
    484       1.5972      0.99718
    485       1.6040      0.98895
    486       1.6083      0.97632
    487       1.6248      0.79314
    488       1.6476      0.21276
    489       1.6625      0.03217
    490       3.6584      0.00000
    491       3.7736      0.00000
    492       3.7868      0.00000
    493       3.9973      0.00000
 spin component 2
 k-point     1 :       0.2300   -0.2300    0.2500
  band No.  band energies     occupation
    481       1.6622      1.00000
    482       1.6657      1.00000
    483       1.6678      1.00000
    484       1.6867      1.00000
    485       1.6912      1.00000
    486       1.6951      1.00000
    487       3.8923      0.00000
    488       3.9091      0.00000
    489       4.4709      0.00000
    490       4.4902      0.00000
    491       4.5190      0.00000
    492       4.6069      0.00000
```

This single point took 126 min of wall time on 16 CPU cores. Its potentials at the atoms were these, and are compared with those of the old charge's relaxed cell. Its atoms are Cl 1 to 72, K 73 to 80, V 81 to 103, Rb 104 to 111 and Tl 112 to 119.

```
       1 -96.7205       2 -96.7055       3 -96.8657       4 -97.0275       5 -97.0716
       6 -97.0275       7 -97.0529       8 -97.0238       9 -97.0572      10 -96.8774
      11 -96.8874      12 -96.5980      13 -97.0410      14 -96.9537      15 -97.0887
      16 -97.1384      17 -97.0325      18 -97.0136      19 -97.0725      20 -97.0806
      21 -97.0023      22 -97.0072      23 -97.0783      24 -97.0089      25 -97.0197
      26 -97.0206      27 -97.0201      28 -97.1048      29 -97.1030      30 -96.9871
      31 -96.9544      32 -97.0276      33 -97.0814      34 -97.0273      35 -97.1355
      36 -97.0285      37 -97.3757      38 -97.3596      39 -97.3358      40 -97.0207
      41 -97.0399      42 -97.0245      43 -97.0731      44 -97.0173      45 -97.0698
      46 -97.4019      47 -97.3930      48 -97.4342      49 -97.0407      50 -97.0517
      51 -97.0666      52 -97.0251      53 -97.0539      54 -97.0309      55 -97.0361
      56 -97.0464      57 -97.0418      58 -97.0269      59 -97.0333      60 -97.0210
      61 -97.0432      62 -97.0240      63 -97.0333      64 -97.0563      65 -97.0654
      66 -97.0515      67 -97.0348      68 -97.0425      69 -97.0632      70 -97.0564
      71 -97.0188      72 -97.0120      73 -15.0147      74 -14.9918      75 -15.0031
      76 -14.9919      77 -15.0180      78 -14.9988      79 -15.0244      80 -15.0006
      81 -56.4169      82 -54.4992      83 -54.5258      84 -54.3057      85 -54.4814
      86 -54.3202      87 -54.3319      88 -54.2980      89 -54.5308      90 -54.5137
      91 -54.3020      92 -56.4531      93 -54.5077      94 -54.5581      95 -54.3110
      96 -54.6121      97 -54.4839      98 -54.3410      99 -54.3257     100 -54.3045
     101 -54.5521     102 -54.4836     103 -54.3159     104 -15.3557     105 -15.4107
     106 -15.3706     107 -15.4019     108 -15.4015     109 -15.3533     110 -15.4103
     111 -15.3825     112 -93.1897     113 -93.2960     114 -93.2757     115 -93.2935
     116 -93.3536     117 -93.1752     118 -93.2751     119 -93.2025
```

Here p = 0.665, and C = 0.140 V with a scatter of 0.090 V, so the correction is 0.189 − 0.4435 × (−0.335)² + 0.4435 × (0.665)² − (0.665)(0.140) − (+1)(0.041) = +0.202 eV. Charge 0 then relaxes by (−1518.7417 + (0.202)) − (−1518.9349 + (0.000)) = 0.40 eV. At these atoms the hole is spread widely enough to count as a band's, so the defect's own relaxation energy may be larger than this.

At charge −1, with the atoms of charge 0, VASP ended with these iterations and levels, in eV.

```
       N       E                     dE             d eps       ncg     rms          rms(c)
...
DAV:  57    -0.151676848708E+04   -0.30175E-02   -0.57701E-04  1288   0.444E-02    0.104E+00
DAV:  58    -0.151676540772E+04    0.30794E-02   -0.43751E-04  1264   0.387E-02    0.404E-01
DAV:  59    -0.151676838941E+04   -0.29817E-02   -0.45927E-04  1256   0.396E-02    0.709E-01
DAV:  60    -0.151676703398E+04    0.13554E-02   -0.13735E-04  1128   0.269E-02    0.353E-01
DAV:  61    -0.151676902192E+04   -0.19879E-02   -0.12580E-03  1520   0.632E-02    0.236E-01
DAV:  62    -0.151676903484E+04   -0.12919E-04   -0.17985E-03  1752   0.803E-02
   1 F= -.15167690E+04 E0= -.15167680E+04  d E =-.211307E-02  mag=     2.0000

  free  energy   TOTEN  =     -1516.76903484 eV
  energy  without entropy=    -1516.76692177  energy(sigma->0) =    -1516.76797831

 spin component 1
 k-point     1 :       0.2300   -0.2300    0.2500
  band No.  band energies     occupation
    483       1.6476      1.00000
    484       1.6618      1.00000
    485       1.7264      1.00000
    486       1.8031      1.00000
    487       1.8164      1.00000
    488       2.4262      0.96641
    489       2.4779      0.03359
    490       4.6389      0.00000
    491       4.6790      0.00000
    492       4.6904      0.00000
    493       4.7349      0.00000
    494       4.7744      0.00000
 spin component 2
 k-point     1 :       0.2300   -0.2300    0.2500
  band No.  band energies     occupation
    481       1.6198      1.00000
    482       1.6310      1.00000
    483       1.6382      1.00000
    484       1.8885      1.00000
    485       1.9578      1.00000
    486       1.9738      1.00000
    487       4.6122      0.00000
    488       4.6405      0.00000
    489       4.7419      0.00000
    490       4.7746      0.00000
    491       4.8080      0.00000
    492       4.8204      0.00000
```

This single point took 34 min of wall time on 16 CPU cores. Its potentials at the atoms were these, and are compared with those of the old charge's relaxed cell. Its atoms are Cl 1 to 72, K 73 to 80, V 81 to 103, Rb 104 to 111 and Tl 112 to 119.

```
       1 -96.0760       2 -96.1026       3 -96.0871       4 -97.2263       5 -97.1325
       6 -97.2239       7 -97.1334       8 -97.2074       9 -97.1373      10 -96.2398
      11 -96.2284      12 -95.9451      13 -97.2003      14 -97.0976      15 -97.0930
      16 -97.1173      17 -97.1515      18 -97.1709      19 -97.0404      20 -97.0412
      21 -97.0544      22 -97.2068      23 -97.1298      24 -97.2057      25 -97.2049
      26 -97.2193      27 -97.2006      28 -97.0516      29 -97.0579      30 -97.0586
      31 -97.1022      32 -97.1945      33 -97.0915      34 -97.1545      35 -97.1163
      36 -97.1726      37 -96.7909      38 -96.7833      39 -96.7292      40 -97.2194
      41 -97.1192      42 -97.2362      43 -97.1560      44 -97.2061      45 -97.1626
      46 -96.7989      47 -96.7955      48 -96.7603      49 -97.1952      50 -97.1726
      51 -97.0731      52 -97.0376      53 -97.1884      54 -97.1783      55 -97.0220
      56 -97.0204      57 -97.0830      58 -97.2249      59 -97.1297      60 -97.2069
      61 -97.2226      62 -97.2239      63 -97.2198      64 -97.0493      65 -97.0460
      66 -97.1166      67 -97.1755      68 -97.1910      69 -97.0778      70 -97.1861
      71 -97.0428      72 -97.1691      73 -15.2768      74 -15.1902      75 -15.2426
      76 -15.2337      77 -15.2753      78 -15.1975      79 -15.2566      80 -15.2397
      81 -54.8631      82 -54.4980      83 -54.4020      84 -54.4002      85 -54.4692
      86 -54.3319      87 -54.5039      88 -54.4005      89 -54.3934      90 -54.3207
      91 -54.4662      92 -54.9486      93 -54.4875      94 -54.4116      95 -54.4091
      96 -53.9803      97 -54.4937      98 -54.3377      99 -54.4992     100 -54.4100
     101 -54.4101     102 -54.3459     103 -54.4846     104 -15.2533     105 -15.3487
     106 -15.2511     107 -15.5757     108 -15.2997     109 -15.3208     110 -15.3072
     111 -15.5664     112 -93.0817     113 -93.1453     114 -93.4052     115 -93.1461
     116 -93.2562     117 -93.0561     118 -93.4018     119 -93.0524
```

Here p = 0.000, and C = −0.030 V with a scatter of 0.042 V, so the correction is 0.000 − 0.4435 × (0.000)² + 0.4435 × (−1.000)² − (−1.000)(−0.030) − (−1)(0.000) = +0.414 eV. Charge −1 then relaxes by (−1516.7680 + (0.414)) − (−1517.0572 + (0.189)) = 0.51 eV.

The level is the difference of the two formation energies, 3.60 − (3.30) = 0.30 eV above the valence band. A carrier spread out at the other charge's atoms, so the marked energies may be only bounds, with no band shape.

| The carrier comes from or goes to the | Zero-phonon line (eV) | Absorption (eV) | Emission (eV) | Width at 300 K (eV) |
|---|---|---|---|---|
| conduction band | 2.88 − 0.30 = 2.58 | 2.58 + 0.40 = 2.97 ± 0.08 or more | 2.58 − 0.51 = 2.07 ± 0.05 |  |
| valence band | 0.30 | 0.30 + 0.51 = 0.81 ± 0.05 | 0.30 − 0.40 = −0.10 ± 0.08 or less (so no light) |  |

### The K interstitial (+1/0)

Among the native defects, the two relaxed states gave these values.

| State | E_defect − E_perfect (eV) | Far atoms' constant (V) | E_corr (eV) | E_f against the pure elements, at E_F = 0 (eV) |
|---|---|---|---|---|
| K interstitial at +1 | −9.346 | −0.011 | 0.159 | −1.71 |
| K interstitial at 0 | −5.455 | 0.000 | 0.000 | 0.25 |

At charge +1, with the atoms of charge 0, VASP ended with these iterations and levels, in eV.

```
       N       E                     dE             d eps       ncg     rms          rms(c)
...
DAV:  17    -0.154370629887E+04    0.87628E-04   -0.22165E-02  1960   0.209E-01    0.256E-01
DAV:  18    -0.154370586363E+04    0.43524E-03   -0.17996E-03  1752   0.773E-02    0.217E-01
DAV:  19    -0.154370492046E+04    0.94317E-03   -0.34589E-04  1176   0.732E-02    0.166E-01
DAV:  20    -0.154370339615E+04    0.15243E-02   -0.40133E-03  2376   0.192E-01    0.839E-02
DAV:  21    -0.154370346741E+04   -0.71266E-04   -0.25901E-03  1800   0.760E-02    0.761E-02
DAV:  22    -0.154370349438E+04   -0.26965E-04   -0.72214E-04  1432   0.483E-02
   1 F= -.15437035E+04 E0= -.15437035E+04  d E =-.236720E-13  mag=    -0.0000

  free  energy   TOTEN  =     -1543.70349438 eV
  energy  without entropy=    -1543.70349438  energy(sigma->0) =    -1543.70349438

 spin component 1
 k-point     1 :       0.2300   -0.2300    0.2500
  band No.  band energies     occupation
    490       1.9227      1.00000
    491       1.9280      1.00000
    492       1.9340      1.00000
    493       1.9420      1.00000
    494       1.9590      1.00000
    495       1.9699      1.00000
    496       2.9709      0.00000
    497       4.2612      0.00000
    498       4.4739      0.00000
    499       4.5857      0.00000
    500       4.6551      0.00000
    501       4.6975      0.00000
 spin component 2
 k-point     1 :       0.2300   -0.2300    0.2500
  band No.  band energies     occupation
    490       1.9282      1.00000
    491       1.9430      1.00000
    492       1.9478      1.00000
    493       1.9552      1.00000
    494       1.9638      1.00000
    495       1.9877      1.00000
    496       2.9769      0.00000
    497       4.2595      0.00000
    498       4.4188      0.00000
    499       4.4805      0.00000
    500       4.5177      0.00000
    501       4.6363      0.00000
```

This single point took 18 min of wall time on 16 CPU cores. Its potentials at the atoms were these, and are compared with those of the old charge's relaxed cell. Its atoms are Cl 1 to 72, K 73 to 81, V 82 to 105, Rb 106 to 113 and Tl 114 to 121.

```
       1 -96.9008       2 -97.0613       3 -97.1140       4 -96.6898       5 -96.7597
       6 -96.7350       7 -96.7228       8 -96.7125       9 -96.7132      10 -97.2045
      11 -96.9427      12 -96.8619      13 -96.8720      14 -96.9582      15 -97.1663
      16 -97.1529      17 -97.5256      18 -96.8511      19 -97.1925      20 -97.0270
      21 -97.6123      22 -96.7978      23 -96.7498      24 -96.6979      25 -96.7550
      26 -96.7310      27 -96.7528      28 -97.0290      29 -97.2433      30 -96.9805
      31 -96.9744      32 -97.0371      33 -97.0631      34 -97.0949      35 -97.0714
      36 -96.9430      37 -96.8865      38 -96.9321      39 -96.9419      40 -96.7171
      41 -96.7671      42 -96.7424      43 -96.7520      44 -96.6785      45 -96.7375
      46 -97.0168      47 -97.0116      48 -96.8776      49 -97.1556      50 -96.9794
      51 -97.6177      52 -97.0122      53 -97.1880      54 -96.8786      55 -97.0100
      56 -97.0533      57 -97.3372      58 -96.7206      59 -96.7481      60 -96.6992
      61 -96.7382      62 -96.7517      63 -96.7430      64 -97.2792      65 -97.5601
      66 -96.9960      67 -96.9311      68 -97.2098      69 -97.2484      70 -97.2903
      71 -97.0392      72 -96.9165      73 -14.6860      74 -14.7404      75 -14.7762
      76 -14.7081      77 -14.6999      78 -14.7782      79 -14.7584      80 -14.9399
      81 -15.2863      82 -54.2751      83 -54.0155      84 -54.3341      85 -54.2532
      86 -54.2978      87 -54.0230      88 -54.7210      89 -54.0503      90 -54.2856
      91 -54.2862      92 -54.4257      93 -53.9845      94 -54.2138      95 -54.0140
      96 -54.3581      97 -54.6091      98 -54.2269      99 -54.0181     100 -54.3581
     101 -54.0222     102 -54.3732     103 -54.3435     104 -54.4377     105 -53.9964
     106 -15.2844     107 -15.0441     108 -15.1310     109 -15.1940     110 -15.1757
     111 -15.0757     112 -15.1778     113 -15.1815     114 -93.2115     115 -93.9031
     116 -93.4641     117 -93.2383     118 -93.2073     119 -93.4184     120 -94.2829
     121 -93.3062
```

Here p = 0.000, and C = 0.033 V with a scatter of 0.061 V, so the correction is 0.000 − 0.4435 × (0.000)² + 0.4435 × (1.000)² − (1.000)(0.033) − (+1)(0.000) = +0.410 eV. Charge +1 then relaxes by (−1543.7035 + (0.410)) − (−1544.3513 + (0.159)) = 0.90 eV.

At charge 0, with the atoms of charge +1, VASP ended with these iterations and levels, in eV.

```
       N       E                     dE             d eps       ncg     rms          rms(c)
...
DAV:  14    -0.153970323073E+04    0.62395E-03   -0.67970E-02  2568   0.384E-01    0.546E-01
DAV:  15    -0.153970623044E+04   -0.29997E-02   -0.20143E-02  2472   0.153E-01    0.398E-01
DAV:  16    -0.153970850996E+04   -0.22795E-02   -0.96035E-03  1928   0.118E-01    0.221E-01
DAV:  17    -0.153970942987E+04   -0.91991E-03   -0.56487E-03  1784   0.806E-02    0.158E-01
DAV:  18    -0.153970976312E+04   -0.33325E-03   -0.25294E-03  1216   0.535E-02    0.129E-01
DAV:  19    -0.153970987097E+04   -0.10785E-03   -0.13677E-03  1136   0.395E-02
   1 F= -.15397099E+04 E0= -.15397098E+04  d E =-.211088E-03  mag=     0.9999

  free  energy   TOTEN  =     -1539.70987097 eV
  energy  without entropy=    -1539.70965988  energy(sigma->0) =    -1539.70976543

 spin component 1
 k-point     1 :       0.2300   -0.2300    0.2500
  band No.  band energies     occupation
    491       1.9126      1.00000
    492       1.9255      1.00000
    493       1.9446      1.00000
    494       1.9807      1.00000
    495       1.9816      1.00000
    496       4.7071      0.99761
    497       4.7869      0.00239
    498       4.8235      0.00000
    499       4.8542      0.00000
    500       4.8793      0.00000
    501       4.9338      0.00000
    502       4.9746      0.00000
 spin component 2
 k-point     1 :       0.2300   -0.2300    0.2500
  band No.  band energies     occupation
    490       1.7769      1.00000
    491       1.7902      1.00000
    492       1.7966      1.00000
    493       1.8057      1.00000
    494       1.8276      1.00000
    495       1.8321      1.00000
    496       4.7409      0.00000
    497       4.8127      0.00000
    498       4.8680      0.00000
    499       4.9039      0.00000
    500       4.9154      0.00000
    501       4.9678      0.00000
```

This single point took 10 min of wall time on 16 CPU cores. Its potentials at the atoms were these, and are compared with those of the old charge's relaxed cell. Its atoms are Cl 1 to 72, K 73 to 81, V 82 to 105, Rb 106 to 113 and Tl 114 to 121.

```
       1 -96.9740       2 -97.0926       3 -96.9272       4 -97.0290       5 -97.0222
       6 -97.0430       7 -97.0983       8 -97.0193       9 -97.0682      10 -97.2152
      11 -96.9238      12 -97.0043      13 -96.8681      14 -96.8593      15 -96.9325
      16 -97.0357      17 -97.0392      18 -96.8432      19 -97.0309      20 -96.9078
      21 -96.8915      22 -97.0789      23 -97.0647      24 -97.0696      25 -97.0599
      26 -97.0146      27 -97.0890      28 -96.8606      29 -97.1199      30 -96.9449
      31 -96.9895      32 -96.9834      33 -96.9309      34 -96.9099      35 -96.8943
      36 -96.9920      37 -96.9684      38 -96.9692      39 -96.8479      40 -97.0240
      41 -97.1218      42 -97.0193      43 -97.0693      44 -96.9741      45 -97.0545
      46 -97.0306      47 -96.8813      48 -96.9479      49 -96.8838      50 -96.8675
      51 -97.3016      52 -96.8389      53 -96.8326      54 -96.8771      55 -96.9551
      56 -96.9512      57 -96.8647      58 -97.0347      59 -97.0292      60 -97.0426
      61 -97.0598      62 -96.9865      63 -97.0745      64 -96.8859      65 -97.0152
      66 -96.9495      67 -96.9802      68 -96.9804      69 -96.9929      70 -96.9359
      71 -96.9231      72 -96.9649      73 -14.9485      74 -14.8571      75 -15.0702
      76 -14.8778      77 -14.9036      78 -14.9091      79 -15.0486      80 -14.9163
      81 -14.8428      82 -54.1004      83 -54.3367      84 -53.9244      85 -54.1302
      86 -54.3130      87 -54.3322      88 -54.2175      89 -54.3550      90 -54.1950
      91 -54.0724      92 -53.8996      93 -54.3327      94 -54.0928      95 -54.3660
      96 -54.0452      97 -54.2808      98 -54.1711      99 -54.3191     100 -54.1663
     101 -54.3345     102 -54.2023     103 -54.1605     104 -54.0922     105 -54.3257
     106 -15.5742     107 -15.3660     108 -15.2938     109 -15.3650     110 -15.3219
     111 -15.3872     112 -15.2840     113 -15.3906     114 -93.1117     115 -93.0535
     116 -93.0992     117 -93.0813     118 -92.9634     119 -93.0659     120 -92.9880
     121 -93.0490
```

Here p = −0.665, and C = −0.111 V with a scatter of 0.122 V, so the correction is 0.159 − 0.4435 × (0.335)² + 0.4435 × (−0.665)² − (−0.665)(−0.111) − (−1)(−0.011) = +0.221 eV. Charge 0 then relaxes by (−1539.7098 + (0.221)) − (−1540.4600 + (0.000)) = 0.97 eV. At these atoms the electron is spread widely enough to count as a band's, so the defect's own relaxation energy may be larger than this.

The level is the difference of the two formation energies, 0.25 − (−1.71) = 1.96 eV above the valence band. No band shape: the two structures differ by up to 1.4 Å, by a rebuilding or a change of site, so absorption and emission needn't belong to one cycle. A carrier spread out at the other charge's atoms, so the marked energies may be only bounds, with no band shape.

| The carrier comes from or goes to the | Zero-phonon line (eV) | Absorption (eV) | Emission (eV) | Width at 300 K (eV) |
|---|---|---|---|---|
| conduction band | 2.88 − 1.96 = 0.91 | 0.91 + 0.90 = 1.81 ± 0.07 | 0.91 − 0.97 = −0.06 ± 0.11 or less (so next to no light) |  |
| valence band | 1.96 | 1.96 + 0.97 = 2.93 ± 0.11 or more | 1.96 − 0.90 = 1.06 ± 0.07 |  |

### The Tl interstitial (+1/0)

Among the native defects, the two relaxed states gave these values.

| State | E_defect − E_perfect (eV) | Far atoms' constant (V) | E_corr (eV) | E_f against the pure elements, at E_F = 0 (eV) |
|---|---|---|---|---|
| Tl interstitial at +1 | −54.468 | −0.086 | 0.234 | 0.35 |
| Tl interstitial at 0 | −50.688 | 0.000 | 0.000 | 2.13 |

At charge +1, with the atoms of charge 0, VASP ended with these iterations and levels, in eV.

```
       N       E                     dE             d eps       ncg     rms          rms(c)
...
DAV:  17    -0.158891818843E+04   -0.12430E-03   -0.24211E-02  1944   0.212E-01    0.284E-01
DAV:  18    -0.158891771655E+04    0.47188E-03   -0.17719E-03  1792   0.768E-02    0.234E-01
DAV:  19    -0.158891656825E+04    0.11483E-02   -0.44464E-04  1264   0.866E-02    0.176E-01
DAV:  20    -0.158891499206E+04    0.15762E-02   -0.43939E-03  2392   0.203E-01    0.805E-02
DAV:  21    -0.158891511012E+04   -0.11805E-03   -0.28867E-03  1792   0.768E-02    0.737E-02
DAV:  22    -0.158891513306E+04   -0.22944E-04   -0.62227E-04  1320   0.479E-02
   1 F= -.15889151E+04 E0= -.15889151E+04  d E =-.393111E-12  mag=    -0.0000

  free  energy   TOTEN  =     -1588.91513306 eV
  energy  without entropy=    -1588.91513306  energy(sigma->0) =    -1588.91513306

 spin component 1
 k-point     1 :       0.2300   -0.2300    0.2500
  band No.  band energies     occupation
    493       1.9884      1.00000
    494       2.0185      1.00000
    495       2.0386      1.00000
    496       2.0488      1.00000
    497       2.0542      1.00000
    498       2.0757      1.00000
    499       3.0441      0.00000
    500       4.3822      0.00000
    501       4.5545      0.00000
    502       4.5862      0.00000
    503       4.6255      0.00000
    504       4.6789      0.00000
 spin component 2
 k-point     1 :       0.2300   -0.2300    0.2500
  band No.  band energies     occupation
    493       1.9775      1.00000
    494       2.0008      1.00000
    495       2.0194      1.00000
    496       2.0320      1.00000
    497       2.0433      1.00000
    498       2.0555      1.00000
    499       3.0221      0.00000
    500       4.3887      0.00000
    501       4.5700      0.00000
    502       4.6200      0.00000
    503       4.6908      0.00000
    504       4.7630      0.00000
```

This single point took 11 min of wall time on 16 CPU cores. Its potentials at the atoms were these, and are compared with those of the old charge's relaxed cell. Its atoms are Cl 1 to 72, K 73 to 80, V 81 to 104, Rb 105 to 112 and Tl 113 to 121.

```
       1 -96.9416       2 -97.1659       3 -97.4931       4 -96.6911       5 -96.7408
       6 -96.6045       7 -96.6933       8 -96.6821       9 -96.6624      10 -97.2216
      11 -96.9580      12 -96.9086      13 -96.8637      14 -96.7874      15 -97.1976
      16 -97.3779      17 -97.0729      18 -96.7433      19 -97.2007      20 -96.8652
      21 -97.2010      22 -96.6126      23 -96.6537      24 -96.7495      25 -96.6548
      26 -96.6306      27 -96.7021      28 -96.9231      29 -97.2883      30 -96.8560
      31 -96.9331      32 -96.8640      33 -96.9468      34 -96.9735      35 -96.9593
      36 -96.8382      37 -96.9538      38 -96.9170      39 -97.2016      40 -96.6632
      41 -96.7261      42 -96.6253      43 -96.6931      44 -96.6637      45 -96.6184
      46 -97.4054      47 -97.1114      48 -96.8865      49 -96.8798      50 -97.0187
      51 -97.4679      52 -97.0685      53 -96.9392      54 -96.7923      55 -96.9137
      56 -96.8565      57 -96.9226      58 -96.6369      59 -96.6615      60 -96.6808
      61 -96.6545      62 -96.5950      63 -96.7454      64 -96.9595      65 -96.9664
      66 -96.8589      67 -97.0868      68 -96.8297      69 -97.1176      70 -96.9290
      71 -97.1361      72 -96.8224      73 -14.6188      74 -14.5784      75 -14.7157
      76 -14.6581      77 -14.6034      78 -14.8316      79 -14.6826      80 -14.7029
      81 -54.5839      82 -54.0135      83 -54.2631      84 -54.1801      85 -54.3555
      86 -53.8925      87 -54.2880      88 -53.9131      89 -54.1797      90 -54.1719
      91 -54.3573      92 -53.9812      93 -54.2705      94 -53.9791      95 -54.2454
      96 -54.4906      97 -54.3165      98 -53.9016      99 -54.2096     100 -53.9272
     101 -54.2479     102 -54.2309     103 -54.1927     104 -53.9751     105 -15.2797
     106 -15.0643     107 -15.0718     108 -15.0224     109 -15.1098     110 -15.0633
     111 -15.0863     112 -15.0519     113 -93.3369     114 -93.6982     115 -93.1799
     116 -93.1572     117 -93.9980     118 -93.3530     119 -93.1386     120 -93.2002
     121 -93.7240
```

Here p = 0.000, and C = 0.043 V with a scatter of 0.048 V, so the correction is 0.000 − 0.4435 × (0.000)² + 0.4435 × (1.000)² − (1.000)(0.043) − (+1)(0.000) = +0.401 eV. Charge +1 then relaxes by (−1588.9151 + (0.401)) − (−1589.4732 + (0.234)) = 0.72 eV.

At charge 0, with the atoms of charge +1, VASP ended with these iterations and levels, in eV.

```
       N       E                     dE             d eps       ncg     rms          rms(c)
...
DAV:  13    -0.158501024461E+04    0.17002E-01   -0.10458E-01  2536   0.476E-01    0.825E-01
DAV:  14    -0.158500897706E+04    0.12675E-02   -0.32139E-02  2416   0.253E-01    0.518E-01
DAV:  15    -0.158501054261E+04   -0.15656E-02   -0.80225E-03  2304   0.141E-01    0.311E-01
DAV:  16    -0.158501167948E+04   -0.11369E-02   -0.88864E-03  2280   0.166E-01    0.167E-01
DAV:  17    -0.158501179993E+04   -0.12046E-03   -0.38673E-03  2040   0.956E-02    0.131E-01
DAV:  18    -0.158501181642E+04   -0.16488E-04   -0.49483E-04  1168   0.354E-02
   1 F= -.15850118E+04 E0= -.15850118E+04  d E =-.104419E-07  mag=     1.0011

  free  energy   TOTEN  =     -1585.01181642 eV
  energy  without entropy=    -1585.01181641  energy(sigma->0) =    -1585.01181642

 spin component 1
 k-point     1 :       0.2300   -0.2300    0.2500
  band No.  band energies     occupation
    494       2.0082      1.00000
    495       2.0366      1.00000
    496       2.0967      1.00000
    497       2.2010      1.00000
    498       2.2466      1.00000
    499       4.6253      1.00000
    500       4.7747      0.00000
    501       4.8261      0.00000
    502       4.8477      0.00000
    503       4.9164      0.00000
    504       4.9445      0.00000
    505       5.0098      0.00000
 spin component 2
 k-point     1 :       0.2300   -0.2300    0.2500
  band No.  band energies     occupation
    493       1.8775      1.00000
    494       1.8821      1.00000
    495       1.8954      1.00000
    496       1.9198      1.00000
    497       1.9530      1.00000
    498       1.9620      1.00000
    499       4.7809      0.00000
    500       4.8494      0.00000
    501       4.8652      0.00000
    502       4.8999      0.00000
    503       4.9182      0.00000
    504       5.0186      0.00000
```

This single point took 6 min of wall time on 16 CPU cores. Its potentials at the atoms were these, and are compared with those of the old charge's relaxed cell. Its atoms are Cl 1 to 72, K 73 to 80, V 81 to 104, Rb 105 to 112 and Tl 113 to 121.

```
       1 -96.8807       2 -96.8383       3 -96.7683       4 -96.9574       5 -96.9089
       6 -96.9825       7 -96.9907       8 -96.9525       9 -96.9916      10 -96.9198
      11 -96.8412      12 -96.8533      13 -96.8262      14 -96.8220      15 -96.7616
      16 -96.8509      17 -96.8578      18 -96.7511      19 -96.8587      20 -96.9014
      21 -96.7853      22 -97.0282      23 -97.0016      24 -97.0059      25 -96.9906
      26 -96.9648      27 -96.9909      28 -96.8801      29 -96.9764      30 -96.9061
      31 -97.0290      32 -97.0305      33 -96.9897      34 -96.9656      35 -96.9594
      36 -97.0213      37 -96.8668      38 -96.8541      39 -96.8373      40 -96.9472
      41 -97.0252      42 -96.9537      43 -97.0002      44 -96.9143      45 -96.9984
      46 -96.8411      47 -96.8651      48 -96.8572      49 -96.7431      50 -96.7328
      51 -96.8523      52 -96.7325      53 -96.7371      54 -96.7042      55 -96.8970
      56 -96.9241      57 -96.8828      58 -96.9917      59 -96.9707      60 -96.9872
      61 -97.0058      62 -96.9344      63 -97.0055      64 -96.8923      65 -96.8527
      66 -96.8789      67 -97.0332      68 -97.0371      69 -97.1039      70 -97.0175
      71 -97.0076      72 -97.0149      73 -14.8598      74 -14.8073      75 -15.0340
      76 -14.8263      77 -14.8236      78 -14.8685      79 -15.0205      80 -14.8802
      81 -54.0600      82 -54.2612      83 -54.0711      84 -53.9966      85 -54.1587
      86 -54.2683      87 -54.1205      88 -54.2919      89 -54.2589      90 -54.2640
      91 -54.1910      92 -54.2480      93 -53.8779      94 -54.2900      95 -53.6517
      96 -54.0730      97 -54.0783      98 -54.2627      99 -54.0889     100 -54.2740
     101 -54.2762     102 -54.2773     103 -54.1086     104 -54.2551     105 -15.2396
     106 -15.2551     107 -15.2320     108 -15.2721     109 -15.2089     110 -15.3087
     111 -15.2297     112 -15.3314     113 -93.0823     114 -92.0934     115 -93.0994
     116 -93.1120     117 -93.1331     118 -93.0824     119 -93.1453     120 -93.1417
     121 -92.0597
```

Here p = −0.665, and C = −0.068 V with a scatter of 0.099 V, so the correction is 0.234 − 0.4435 × (0.335)² + 0.4435 × (−0.665)² − (−0.665)(−0.068) − (−1)(−0.086) = +0.250 eV. Charge 0 then relaxes by (−1585.0118 + (0.250)) − (−1585.6935 + (0.000)) = 0.93 eV. At these atoms the electron is spread widely enough to count as a band's, so the defect's own relaxation energy may be larger than this.

The level is the difference of the two formation energies, 2.13 − (0.35) = 1.78 eV above the valence band. No band shape: the two structures differ by up to 1.4 Å, by a rebuilding or a change of site, so absorption and emission needn't belong to one cycle. A carrier spread out at the other charge's atoms, so the marked energies may be only bounds, with no band shape.

| The carrier comes from or goes to the | Zero-phonon line (eV) | Absorption (eV) | Emission (eV) | Width at 300 K (eV) |
|---|---|---|---|---|
| conduction band | 2.88 − 1.78 = 1.10 | 1.10 + 0.72 = 1.83 ± 0.05 | 1.10 − 0.93 = 0.17 ± 0.10 or less |  |
| valence band | 1.78 | 1.78 + 0.93 = 2.71 ± 0.10 or more | 1.78 − 0.72 = 1.05 ± 0.05 |  |

### Limits

Only two points fix each parabola, so a large change of structure is described roughly. No transition's strength was calculated, nor the rate at which it would pass without light, so these are where bands would lie and not how bright they would be. An absorption above the gap would be hidden by the crystal's own. The error bars leave out the cell's size and the functional. The K-on-V antisite (0/−1) is left out, as one of the two states has partly filled orbitals.
